# Simulated properties of Ba4Ti3Si3, polymorph S5

Ba4Ti3Si3 is treated as an alloy, with no charges. A structure search gave the polymorphs and their orderings their names. Our DFT code, like VASP, is a plane-wave DFT code. These logs supplement a report on the compound, whose other calculations supply the inputs that aren't derived here.

## Magnetism of Ba4Ti3Si3, polymorph S5

These runs are our DFT code's, and start from VASP's structure. Unless another functional is named they are based on r²SCAN, with a Hubbard U where the polymorph has one.

These runs look for the magnetic ground state. They fix a Hubbard U, try several fillings of the open shells, and go on to compare spin orders where there are any to compare.

Starting structure, polymorph S5, as r²SCAN+rVV10 relaxed it
atoms  volume (Å³ an atom)
40     34.261

The state that goes on, after relaxation of the cell and atoms in r²SCAN+D4, polymorph S5
state    atoms  volume (Å³ an atom)  space group  E (eV)         gap (eV)  moments (μB)
start 1  40     34.086               P4mm         -133171.08998  0.0       Ti |m| 0.76 to 0.86 Ba |m| 0.03 to 0.19

The primitive cell to which the supercells and wavevectors below refer, and its spins, polymorph S5
a =   3.0152  -3.0152  -0.0001  (Å; length 4.264)
b =   3.0098   3.0098  -0.0002  (Å; length 4.256)
c =  -0.0044  -0.0010  75.1192  (Å; length 75.119)
element  fractional position   moment (μB)
Ti       0.5917 0.0930 0.7645  +0.76
Ti       0.0917 0.5931 0.7645  +0.76
Ti       0.0930 0.5944 0.8999  +0.82
Ti       0.0918 0.5930 0.6295  +0.84
Ti       0.5918 0.0930 0.6294  +0.85
Ti       0.5930 0.0944 0.8999  +0.82
Ti       0.0968 0.5978 0.2160  +0.77
Ti       0.5968 0.0979 0.2159  +0.77
Ti       0.5965 0.0969 0.3504  +0.85
Ti       0.0967 0.5976 0.1305  +0.80
Ti       0.5967 0.0975 0.1306  +0.80
Ti       0.0965 0.5969 0.3505  +0.86

The order that is called the lowest from here on, polymorph S5
uudddddduuuuuudddddduuuu in 200/010/001

Heisenberg fit, E = −Σ J s·s′ over pairs of unit spins within 13.5 Å, polymorph S5: 27 orders, rms energy 234.228 meV, rms miss of an order that is left out 84.288 meV
pair   distance (Å)  pairs a cell  J (meV)         error (meV)
Ti–Ti  3.01–3.01     24            -19.659         40.317
Ti–Ti  4.26–4.26     24            27.498          25.996
Ti–Ti  6.02–6.03     24            not determined
Ti–Ti  6.41–6.42     2             not determined
Ti–Ti  6.73–6.74     48            not determined
Ti–Ti  7.09–7.09     8             -1.480          4.816
Ti–Ti  7.70–7.71     8             not determined
Ti–Ti  8.51–8.53     24            not determined
Ti–Ti  8.80–8.80     8             not determined
Ti–Ti  9.04–9.04     24            not determined
Ti–Ti  9.30–9.31     16            not determined
Ti–Ti  9.52–9.53     48            not determined
Ti–Ti  10.10–10.18   6             not determined
Ti–Ti  10.53–10.67   32            not determined
Ti–Ti  10.85–11.03   72            not determined
Ti–Ti  11.08–11.08   8             not determined
Ti–Ti  11.48–11.49   16            not determined
Ti–Ti  11.76–11.83   24            not determined
Ti–Ti  12.05–12.21   72            not determined
Ti–Ti  12.41–12.61   56            not determined
Ti–Ti  12.62–12.79   32            not determined
Ti–Ti  13.20–13.28   24            not determined
Ti–Ti  13.46–13.48   48            not determined
a spin had nearly vanished in some of the runs that this fit was given, which can distort the couplings

No Monte Carlo for polymorph S5, as the fit doesn't determine the couplings: the nearest pair's is undetermined, or its error is over half of the largest
range of the orders' energies, a spin, over k_B (K): 376
a spin had nearly vanished in some of the runs, so this range can include the cost of losing it, and not only that of turning spins

The lowest order after its own relaxation in r²SCAN+D4, polymorph S5. A supercell has its own k-mesh, so this energy doesn't compare with the primitive cell's
state         atoms  volume (Å³ an atom)  space group  E (eV)         gap (eV)  moments (μB)
lowest order  80     34.459               P4mm         -266342.80827  0.0       Ti |m| 0.69 to 0.86

On the structure relaxed in r2SCAN+D4, polymorph S5 (80 atoms, P4mm, 34.459 Å³ an atom). The gaps are between the points of a coarse k-mesh, and so are upper limits
method and order           E (eV)         gap (eV)  net moment (μB)  moments (μB)
r2SCAN+D4, lowest order    -266342.67983  0.0       -0.26            Ti |m| 0.71 to 0.86
r2SCAN+D4, parallel spins  -266341.92819  0.0       31.12            Ti |m| 0.75 to 0.86 Ba |m| 0.01 to 0.10
HSE06+D4, lowest order     -265830.73568  0.0       -4.69            Si |m| 0.02 to 0.10 Ti |m| 0.01 to 1.00 Ba |m| 0.03 to 0.29
runs in which some moments turned over or changed size, to under a third, and which so ended in another state than they started in: the third row

The lowest order's own cell after that relaxation, and its moments over 0.3 μB, polymorph S5
a =  -3.0244  -3.0244   0.0001  (Å; length 4.277)
b =  -6.0236   6.0236   0.0001  (Å; length 8.519)
c =   0.0027   0.0001 -75.6593  (Å; length 75.659)
element  fractional position   moment (μB)
Ti       0.9065 0.2039 0.2356  +0.76
Ti       0.4065 0.4539 0.2352  +0.76
Ti       0.4055 0.4534 0.0992  -0.84
Ti       0.4066 0.4538 0.3714  -0.84
Ti       0.9065 0.2038 0.3716  -0.85
Ti       0.9055 0.2034 0.0994  -0.83
Ti       0.4027 0.4518 0.7850  -0.69
Ti       0.9027 0.2018 0.7847  -0.69
Ti       0.9034 0.2020 0.6485  +0.86
Ti       0.4028 0.4519 0.8694  +0.74
Ti       0.9028 0.2019 0.8696  +0.74
Ti       0.4034 0.4520 0.6488  +0.85
Ti       0.9065 0.7039 0.2356  +0.76
Ti       0.4065 0.9539 0.2352  +0.76
Ti       0.4055 0.9534 0.0992  -0.84
Ti       0.4066 0.9538 0.3714  -0.84
Ti       0.9065 0.7038 0.3716  -0.85
Ti       0.9055 0.7034 0.0994  -0.83
Ti       0.4027 0.9518 0.7850  -0.69
Ti       0.9027 0.7018 0.7847  -0.69
Ti       0.9034 0.7020 0.6485  +0.86
Ti       0.4028 0.9519 0.8694  +0.74
Ti       0.9028 0.7019 0.8696  +0.74
Ti       0.4034 0.9520 0.6488  +0.85

Our DFT code, HSE06+D4, polymorph S5: the lowest order once more, with slower mixing, since none of the final hybrid runs ended in it. It is on the structure that r²SCAN+D4 relaxed, at 500 eV and on a 4×2×1 k-mesh
It didn't reach self-consistency.

### Limits

An order is the lowest only among the collinear ones that were tried, and on the one state of the open shells that they started from. Any temperature is for classical spins with fitted couplings. For an open f shell that isn't half filled, those leave out the shell's large anisotropy, and the temperature is no prediction.

## Charges and bonding of Ba4Ti3Si3 in polymorph S5

It is one ordered structure, in space group Cm.

Bader's analysis divides space at the surfaces across which the electron density has no gradient, so that each nucleus has a basin. The basins were found in the density of all electrons, rebuilt from the projector-augmented waves, with the weights of Yu and Trinkle in critic2. The smooth valence density was then added up in them, since a grid can't resolve the cusps at the nuclei.

The cell has 40 atoms, and these vectors in Å, which fix the axes x, y and z and all fractional coordinates: a₁ = (3.0424, -3.0424, 0.0003); a₂ = (3.0424, 3.0424, 0.0003); a₃ = (0.0047, 0.0000, 74.0294). The density is that of r²SCAN+rVV10 in VASP at 600 eV, on an 8×8×1 mesh of k-points, and is tabulated on a grid of 64×64×1080 points.

```
       N       E                     dE             d eps       ncg     rms          rms(c)
DAV:   1    -0.311833315145E+04   -0.31183E+04   -0.13833E+04 15832   0.152E+02    0.115E+03
DAV:   2    -0.136733409724E+04    0.17510E+04   -0.66237E+03 16176   0.717E+02    0.393E+02
DAV:   3    -0.582158252210E+03    0.78518E+03   -0.22821E+03 16432   0.217E+02    0.308E+02
DAV:   4    -0.533463934600E+03    0.48694E+02   -0.41127E+03 15768   0.285E+02    0.256E+02
DAV:   5    -0.795866106593E+03   -0.26240E+03   -0.36389E+03 16832   0.235E+02    0.209E+02
DAV:   6    -0.763994605056E+03    0.31872E+02   -0.15531E+03 14664   0.266E+02    0.171E+02
DAV:   7    -0.748322330609E+03    0.15672E+02   -0.45914E+02 16256   0.992E+01    0.131E+02
DAV:   8    -0.741951844630E+03    0.63705E+01   -0.18280E+02 16296   0.569E+01    0.117E+02
DAV:   9    -0.733183443938E+03    0.87684E+01   -0.11696E+02 15248   0.369E+01    0.902E+01
DAV:  10    -0.752592319833E+03   -0.19409E+02   -0.26901E+02 14928   0.530E+01    0.639E+01
DAV:  11    -0.747971598841E+03    0.46207E+01   -0.16521E+02 16288   0.425E+01    0.521E+01
DAV:  12    -0.741814266518E+03    0.61573E+01   -0.73239E+01 15152   0.370E+01    0.526E+01
DAV:  13    -0.739843304725E+03    0.19710E+01   -0.20859E+01 15552   0.116E+01    0.489E+01
DAV:  14    -0.738190989378E+03    0.16523E+01   -0.17296E+01 14792   0.122E+01    0.439E+01
DAV:  15    -0.738025553958E+03    0.16544E+00   -0.42479E+00 15312   0.585E+00    0.399E+01
DAV:  16    -0.737458053501E+03    0.56750E+00   -0.78522E+00 13640   0.781E+00    0.247E+01
DAV:  17    -0.736158183356E+03    0.12999E+01   -0.51670E+00 15200   0.771E+00    0.171E+01
DAV:  18    -0.736623684315E+03   -0.46550E+00   -0.53246E+00 14864   0.530E+00    0.123E+01
DAV:  19    -0.735850985672E+03    0.77270E+00   -0.64496E+00 14392   0.513E+00    0.124E+01
DAV:  20    -0.736127695311E+03   -0.27671E+00   -0.13914E+00 15088   0.360E+00    0.957E+00
DAV:  21    -0.735735867850E+03    0.39183E+00   -0.16423E+00 14816   0.260E+00    0.498E+00
DAV:  22    -0.735813002399E+03   -0.77135E-01   -0.73689E-01 15432   0.217E+00    0.598E+00
DAV:  23    -0.735465001807E+03    0.34800E+00   -0.47357E-01 14136   0.183E+00    0.416E+00
DAV:  24    -0.735212158561E+03    0.25284E+00   -0.76812E-01 14976   0.154E+00    0.200E+00
DAV:  25    -0.735256276745E+03   -0.44118E-01   -0.90276E-02 15200   0.104E+00    0.212E+00
DAV:  26    -0.735245160200E+03    0.11117E-01   -0.91608E-02 14976   0.710E-01    0.127E+00
DAV:  27    -0.735254785750E+03   -0.96255E-02   -0.27625E-02 14984   0.651E-01    0.108E+00
DAV:  28    -0.735262566293E+03   -0.77805E-02   -0.55182E-02 14344   0.568E-01    0.817E-01
DAV:  29    -0.735252019024E+03    0.10547E-01   -0.15592E-02 16168   0.416E-01    0.584E-01
DAV:  30    -0.735249800082E+03    0.22189E-02   -0.57882E-03 15200   0.225E-01    0.424E-01
DAV:  31    -0.735248900278E+03    0.89980E-03   -0.38838E-03 14472   0.177E-01    0.303E-01
DAV:  32    -0.735248476464E+03    0.42381E-03   -0.39542E-03 14960   0.174E-01    0.148E-01
DAV:  33    -0.735248403676E+03    0.72789E-04   -0.11317E-03 14624   0.126E-01    0.941E-02
DAV:  34    -0.735248498370E+03   -0.94694E-04   -0.76108E-04 13184   0.710E-02    0.679E-02
DAV:  35    -0.735248348812E+03    0.14956E-03   -0.54479E-04 12432   0.634E-02    0.483E-02
DAV:  36    -0.735248366004E+03   -0.17192E-04   -0.24576E-04  9096   0.494E-02    0.266E-02
DAV:  37    -0.735248378176E+03   -0.12172E-04   -0.10430E-04 10168   0.418E-02    0.252E-02
DAV:  38    -0.735248371718E+03    0.64587E-05   -0.84890E-05  7696   0.347E-02
   1 F= -.73524837E+03 E0= -.73510182E+03  d E =-.293109E+00
```

This is critic2's table, with the atoms in order of atomic number. Volumes are in bohr³, each of 0.14818 Å³. The last column has the valence electrons in each basin, and the columns cp, ncp and mult, which label the sites, aren't used. Nor are Pop and Lap, the sums of the whole density and its Laplacian, which the cusps spoil.

```
* Integrated atomic properties
# Integrable properties 1 to 4
# Id   cp   ncp   Name  Z   mult     Volume            Pop             Lap          electrons
  1    1    1      Si   14  --   2.54668313E+02  1.63422914E+01 -3.53222492E+00  6.05504970E+00
  2    2    2      Si   14  --   2.42417505E+02  1.64731308E+01 -1.00819544E+00  6.02297519E+00
  3    3    3      Si   14  --   2.42997667E+02  1.72512800E+01 -4.68017940E+00  6.02636466E+00
  4    4    4      Si   14  --   2.54479751E+02  1.58750604E+01 -1.03387566E+00  6.05450784E+00
  5    5    5      Si   14  --   2.55004725E+02  1.58038917E+01 -7.84351612E-01  6.05700605E+00
  6    6    6      Si   14  --   2.55165638E+02  1.60182448E+01 -4.42351526E-01  6.05740662E+00
  7    7    7      Si   14  --   2.55009707E+02  1.67659756E+01 -2.17613058E+00  6.05620416E+00
  8    8    8      Si   14  --   2.42563829E+02  1.58239397E+01 -2.11096129E-01  6.02285065E+00
  9    9    9      Si   14  --   2.42345718E+02  1.61441542E+01 -1.70826320E+00  6.02332842E+00
  10   10   10     Si   14  --   2.14421937E+02  1.55853281E+01 -2.63287840E-01  5.78887040E+00
  11   11   11     Si   14  --   2.15234090E+02  1.56270275E+01  4.93078703E-03  5.79197481E+00
  12   12   12     Si   14  --   2.53858267E+02  1.56941210E+01  5.99563596E-01  6.04940440E+00
  13   13   13     Ti   22  --   9.03180832E+01  2.00817625E+01  1.56592027E-02  1.08883058E+01
  14   14   13     Ti   22  --   9.03180832E+01  2.00817625E+01  1.56592027E-02  1.08883058E+01
  15   15   14     Ti   22  --   9.01999449E+01  3.24532295E+01  4.43555713E-01  1.08965678E+01
  16   16   15     Ti   22  --   9.01752748E+01  2.18014973E+01  6.71673592E-02  1.08972778E+01
  17   17   15     Ti   22  --   9.01752748E+01  2.18014973E+01  6.71673593E-02  1.08972778E+01
  18   18   14     Ti   22  --   9.01999449E+01  3.24532295E+01  4.43555713E-01  1.08965678E+01
  19   19   16     Ti   22  --   8.95843357E+01  2.01732337E+01  1.58066881E-02  1.08679654E+01
  20   20   16     Ti   22  --   8.95843357E+01  2.01732337E+01  1.58066881E-02  1.08679654E+01
  21   21   17     Ti   22  --   9.01378131E+01  2.27159943E+01  9.15675426E-02  1.08970359E+01
  22   22   18     Ti   22  --   8.95467707E+01  2.02661520E+01  1.52725677E-02  1.08774349E+01
  23   23   18     Ti   22  --   8.95467707E+01  2.02661520E+01  1.52725677E-02  1.08774349E+01
  24   24   17     Ti   22  --   9.01378131E+01  2.27159943E+01  9.15675426E-02  1.08970359E+01
  25   25   19     Ba   56  --   4.60822479E+02  5.83260402E+01 -7.76547803E-01  1.00885754E+01
  26   26   20     Ba   56  --   2.99357192E+02  5.34481281E+01  4.17331373E-01  9.05333202E+00
  27   27   21     Ba   56  --   2.99862591E+02  5.32436222E+01  4.88287785E-01  9.05821091E+00
  28   28   22     Ba   56  --   2.45857578E+02  8.54877383E+01  7.43878702E+00  8.97254163E+00
  29   29   23     Ba   56  --   2.98751523E+02  5.25295805E+01  1.49125135E-01  9.05272334E+00
  30   30   24     Ba   56  --   4.60715553E+02  5.53645636E+01 -1.27932023E+00  1.00922800E+01
  31   31   25     Ba   56  --   2.45088006E+02  5.75124879E+01  1.96087351E+00  8.97082447E+00
  32   32   26     Ba   56  --   2.99767673E+02  6.22606722E+01  1.91112544E+00  9.05653792E+00
  33   33   27     Ba   56  --   4.64014410E+02  5.49621407E+01 -4.38289223E-01  1.01048811E+01
  34   34   28     Ba   56  --   3.02117462E+02  5.21314996E+01  1.09739477E-01  9.05598796E+00
  35   35   29     Ba   56  --   1.86658055E+02  5.18291368E+01  4.34932683E-02  8.73160590E+00
  36   36   30     Ba   56  --   2.45078961E+02  5.37879219E+01  7.97343212E-01  8.97143486E+00
  37   37   31     Ba   56  --   4.24786334E+02  6.77118897E+01  1.16536496E-01  1.00245050E+01
  38   38   32     Ba   56  --   4.60681799E+02  5.54723610E+01  1.43770507E-01  1.00882704E+01
  39   39   33     Ba   56  --   2.45386924E+02  5.22767657E+01  4.25345021E-01  8.96738429E+00
  40   40   34     Ba   56  --   3.01249762E+02  6.95309927E+01  2.42980279E+00  9.05578640E+00
------------------------------------------------------------------------------------------------
  Sum                            9.24828789E+03  1.40426372E+03 -6.17372820E-11  3.52000000E+02
```

critic2 took 15.2 s, reading the grids included, with 16 threads (AMD EPYC).

The basins hold 352.000 of the cell's 352 valence electrons, and fill 1370.46 of its 1370.45 Å³. An atom's charge is the valence count that the calculation gives it, less the electrons N in its basin. Its radius is that of a sphere of the basin's volume.

| Site | Atoms | Fractional position | Valence | N | Charge (e) | Volume (Å³) | Radius (Å) |
| --- | --- | --- | --- | --- | --- | --- | --- |
| Ba1 | 1 | 0.593 0.593 0.535 | 10 | 10.089 | -0.089 | 68.29 | 2.54 |
| Ba2 | 1 | 0.589 0.589 0.806 | 10 | 9.053 | +0.947 | 44.36 | 2.20 |
| Ba3 | 1 | 0.590 0.590 0.666 | 10 | 9.058 | +0.942 | 44.44 | 2.20 |
| Ba4 | 1 | 0.594 0.594 0.944 | 10 | 8.973 | +1.027 | 36.43 | 2.06 |
| Ba5 | 1 | 0.089 0.089 0.723 | 10 | 9.053 | +0.947 | 44.27 | 2.19 |
| Ba6 | 1 | 0.097 0.097 0.993 | 10 | 10.092 | -0.092 | 68.27 | 2.54 |
| Ba7 | 1 | 0.091 0.091 0.584 | 10 | 8.971 | +1.029 | 36.32 | 2.05 |
| Ba8 | 1 | 0.093 0.093 0.862 | 10 | 9.056 | +0.944 | 44.42 | 2.20 |
| Ba9 | 1 | 0.597 0.597 0.039 | 10 | 10.105 | -0.105 | 68.76 | 2.54 |
| Ba10 | 1 | 0.099 0.099 0.256 | 10 | 9.056 | +0.944 | 44.77 | 2.20 |
| Ba11 | 1 | 0.600 0.600 0.172 | 10 | 8.732 | +1.268 | 27.66 | 1.88 |
| Ba12 | 1 | 0.095 0.095 0.395 | 10 | 8.971 | +1.029 | 36.32 | 2.05 |
| Ba13 | 1 | 0.093 0.093 0.490 | 10 | 10.024 | -0.024 | 62.95 | 2.47 |
| Ba14 | 1 | 0.594 0.594 0.444 | 10 | 10.088 | -0.088 | 68.27 | 2.54 |
| Ba15 | 1 | 0.100 0.100 0.088 | 10 | 8.967 | +1.033 | 36.36 | 2.06 |
| Ba16 | 1 | 0.596 0.596 0.313 | 10 | 9.056 | +0.944 | 44.64 | 2.20 |
| Ti1 | 2 | 0.589 0.089 0.764 | 12 | 10.888 | +1.112 | 13.38 | 1.47 |
| Ti2 | 2 | 0.093 0.593 0.904 | 12 | 10.897 | +1.103 | 13.37 | 1.47 |
| Ti3 | 2 | 0.091 0.591 0.625 | 12 | 10.897 | +1.103 | 13.36 | 1.47 |
| Ti4 | 2 | 0.100 0.600 0.215 | 12 | 10.868 | +1.132 | 13.27 | 1.47 |
| Ti5 | 2 | 0.596 0.096 0.354 | 12 | 10.897 | +1.103 | 13.36 | 1.47 |
| Ti6 | 2 | 0.100 0.600 0.129 | 12 | 10.877 | +1.123 | 13.27 | 1.47 |
| Si1 | 1 | 0.593 0.593 0.885 | 4 | 6.055 | -2.055 | 37.74 | 2.08 |
| Si2 | 1 | 0.591 0.591 0.606 | 4 | 6.023 | -2.023 | 35.92 | 2.05 |
| Si3 | 1 | 0.093 0.093 0.923 | 4 | 6.026 | -2.026 | 36.01 | 2.05 |
| Si4 | 1 | 0.091 0.091 0.644 | 4 | 6.054 | -2.054 | 37.71 | 2.08 |
| Si5 | 1 | 0.589 0.589 0.745 | 4 | 6.057 | -2.057 | 37.79 | 2.08 |
| Si6 | 1 | 0.089 0.089 0.783 | 4 | 6.057 | -2.057 | 37.81 | 2.08 |
| Si7 | 1 | 0.096 0.096 0.335 | 4 | 6.056 | -2.056 | 37.79 | 2.08 |
| Si8 | 1 | 0.600 0.600 0.109 | 4 | 6.023 | -2.023 | 35.94 | 2.05 |
| Si9 | 1 | 0.595 0.595 0.374 | 4 | 6.023 | -2.023 | 35.91 | 2.05 |
| Si10 | 1 | 0.100 0.100 0.147 | 4 | 5.789 | -1.789 | 31.77 | 1.96 |
| Si11 | 1 | 0.100 0.100 0.196 | 4 | 5.792 | -1.792 | 31.89 | 1.97 |
| Si12 | 1 | 0.600 0.600 0.234 | 4 | 6.049 | -2.049 | 37.62 | 2.08 |

For an error bar the charges were found again in r²SCAN with lighter settings: 500 eV, a 6×6×1 mesh, a grid of 54×54×900 points and no rVV10.

```
* Integrated atomic properties
# Integrable properties 1 to 4
# Id   cp   ncp   Name  Z   mult     Volume            Pop             Lap          electrons
  1    1    1      Si   14  --   2.53803839E+02  1.85289341E+01  1.67609746E+01  6.05414522E+00
  2    2    2      Si   14  --   2.42376396E+02  1.81393367E+01  4.39967609E-01  6.02506504E+00
  3    3    3      Si   14  --   2.43016117E+02  1.66323712E+01  1.42936875E+00  6.02892167E+00
  4    4    4      Si   14  --   2.53543925E+02  1.60157976E+01  1.16920632E+00  6.05307150E+00
  5    5    5      Si   14  --   2.54049069E+02  1.57823409E+01  7.85355328E-01  6.05497648E+00
  6    6    6      Si   14  --   2.54209798E+02  1.67414638E+01  6.28766972E+00  6.05544901E+00
  7    7    7      Si   14  --   2.54111935E+02  1.65887233E+01  8.05730715E-01  6.05520228E+00
  8    8    8      Si   14  --   2.42682288E+02  1.54547298E+01  8.75395769E-02  6.02655409E+00
  9    9    9      Si   14  --   2.42287513E+02  1.59483649E+01  1.31039296E+00  6.02527941E+00
  10   10   10     Si   14  --   2.14167086E+02  1.52474046E+01 -2.65254329E-02  5.79161831E+00
  11   11   11     Si   14  --   2.14969329E+02  1.52681787E+01  3.09531322E-01  5.79342725E+00
  12   12   12     Si   14  --   2.53396900E+02  1.54776003E+01  4.47963748E-02  6.05041214E+00
  13   13   13     Ti   22  --   9.06344112E+01  2.17533358E+01 -1.74271751E-01  1.08901145E+01
  14   14   13     Ti   22  --   9.06344112E+01  2.17533358E+01 -1.74271751E-01  1.08901145E+01
  15   15   14     Ti   22  --   9.05171953E+01  2.18813436E+01  1.86983060E-01  1.08984621E+01
  16   16   15     Ti   22  --   9.05272273E+01  2.07435065E+01 -6.54306108E-02  1.08995242E+01
  17   17   15     Ti   22  --   9.05272273E+01  2.07435065E+01 -6.54306110E-02  1.08995242E+01
  18   18   14     Ti   22  --   9.05171953E+01  2.18813436E+01  1.86983061E-01  1.08984621E+01
  19   19   16     Ti   22  --   8.98863509E+01  1.98231681E+01  1.32901663E-03  1.08687999E+01
  20   20   16     Ti   22  --   8.98863509E+01  1.98231681E+01  1.32901663E-03  1.08687999E+01
  21   21   17     Ti   22  --   9.04667227E+01  2.47814072E+01 -4.57036203E-01  1.08989872E+01
  22   22   18     Ti   22  --   8.98506327E+01  1.98871953E+01  4.78549381E-04  1.08779713E+01
  23   23   18     Ti   22  --   8.98506327E+01  1.98871953E+01  4.78549382E-04  1.08779713E+01
  24   24   17     Ti   22  --   9.04667227E+01  2.47814072E+01 -4.57036203E-01  1.08989872E+01
  25   25   19     Ba   56  --   4.61385100E+02  1.00157786E+02  2.81095772E+00  1.00925473E+01
  26   26   20     Ba   56  --   2.99905075E+02  5.66703687E+01 -8.74560608E-01  9.05315149E+00
  27   27   21     Ba   56  --   2.99755647E+02  5.50802271E+01 -3.43190054E-01  9.05525640E+00
  28   28   22     Ba   56  --   2.45651906E+02  9.27577428E+01 -2.57748057E+00  8.96878465E+00
  29   29   23     Ba   56  --   3.00071277E+02  5.27030702E+01  3.04653582E-01  9.05529420E+00
  30   30   24     Ba   56  --   4.60604859E+02  5.76041942E+01 -5.21809519E-01  1.00913143E+01
  31   31   25     Ba   56  --   2.44652480E+02  6.85015417E+01 -2.37657801E+00  8.96524003E+00
  32   32   26     Ba   56  --   3.00392738E+02  2.27003669E+02 -2.09237411E+01  9.05612031E+00
  33   33   27     Ba   56  --   4.62721121E+02  5.50442435E+01 -1.41562066E-01  1.00972871E+01
  34   34   28     Ba   56  --   3.04283269E+02  5.04017717E+01 -1.45606282E-01  9.06077069E+00
  35   35   29     Ba   56  --   1.86547203E+02  4.99093713E+01 -2.03472155E-02  8.72717875E+00
  36   36   30     Ba   56  --   2.44613343E+02  5.30666626E+01 -2.84428548E-01  8.96571303E+00
  37   37   31     Ba   56  --   4.23702738E+02  5.68005677E+01 -1.03274883E-02  1.00173148E+01
  38   38   32     Ba   56  --   4.61222902E+02  5.50116416E+01 -4.58974923E-01  1.00919745E+01
  39   39   33     Ba   56  --   2.44970877E+02  5.02772557E+01 -4.60472213E-01  8.96246412E+00
  40   40   34     Ba   56  --   2.99817708E+02  5.43261912E+01 -7.36672740E-01  9.04833383E+00
  41    --   --    ??   --  --   6.43342749E-01  3.74370027E-03 -6.69514582E-01  3.74314468E-03
  42    --   --    ??   --  --   3.09437286E-01  1.84177531E-03 -1.41940506E+00  1.84162995E-03
  43    --   --    ??   --  --   6.57596710E-01  3.83375416E-03  4.60947771E-01  3.83426882E-03
------------------------------------------------------------------------------------------------
  Sum                            9.24828789E+03  1.58889088E+03  6.20656859E-11  3.52000006E+02
```

critic2 took 7.9 s, reading the grids included, with 16 threads (AMD EPYC).

The error bar is the size of the change in each element's mean. It covers the settings, but neither the functional nor the choice of how to divide space.

| Element | First run (e) | Lighter settings (e) | ± |
| --- | --- | --- | --- |
| Ba | +0.666 | +0.668 | 0.002 |
| Ti | +1.113 | +1.111 | 0.002 |
| Si | -2.001 | -2.001 | 0.001 |

Hirshfeld's rule divides space otherwise. It shares the density at each point among the atoms in proportion to their free, neutral densities, and usually gives smaller charges. Here it was applied to the smooth valence density of the first run.

```
* Integrated atomic properties
# Integrable properties 1 to 4
# Id   cp   ncp   Name  Z   mult     Volume            Pop             Lap          electrons
  1    1    1      Si   14  --   1.40669201E+02  1.45258129E+01 -3.93269684E-01  4.28344361E+00
  2    2    2      Si   14  --   1.38770696E+02  1.46851535E+01 -4.85630671E-01  4.28003877E+00
  3    3    3      Si   14  --   1.38865582E+02  1.54601977E+01 -4.03773277E-01  4.28017884E+00
  4    4    4      Si   14  --   1.40627102E+02  1.40590362E+01 -4.72899578E-01  4.28342887E+00
  5    5    5      Si   14  --   1.40907261E+02  1.39868920E+01 -4.90081200E-01  4.28461906E+00
  6    6    6      Si   14  --   1.40922843E+02  1.42008824E+01 -4.92785939E-01  4.28468489E+00
  7    7    7      Si   14  --   1.40670748E+02  1.49488634E+01 -4.69523020E-01  4.28379113E+00
  8    8    8      Si   14  --   1.38754491E+02  1.40388153E+01 -4.97853989E-01  4.28254782E+00
  9    9    9      Si   14  --   1.38730801E+02  1.43561856E+01 -4.75113030E-01  4.28008627E+00
  10   10   10     Si   14  --   1.34721275E+02  1.39780128E+01 -4.06807157E-01  4.22744156E+00
  11   11   11     Si   14  --   1.34971743E+02  1.40180533E+01 -4.10966187E-01  4.22864985E+00
  12   12   12     Si   14  --   1.40883551E+02  1.38875487E+01 -4.92363595E-01  4.28737236E+00
  13   13   13     Ti   22  --   1.36682654E+02  2.11356403E+01 -6.50209237E-02  1.19065548E+01
  14   14   13     Ti   22  --   1.36682654E+02  2.11356403E+01 -6.50209237E-02  1.19065548E+01
  15   15   14     Ti   22  --   1.35838411E+02  3.34996957E+01 -1.94529568E-01  1.19072981E+01
  16   16   15     Ti   22  --   1.35770015E+02  2.28473866E+01 -8.58730833E-02  1.19073812E+01
  17   17   15     Ti   22  --   1.35770015E+02  2.28473866E+01 -8.58730834E-02  1.19073812E+01
  18   18   14     Ti   22  --   1.35838411E+02  3.34996957E+01 -1.94529568E-01  1.19072981E+01
  19   19   16     Ti   22  --   1.36823138E+02  2.12345388E+01 -6.36860674E-02  1.18926982E+01
  20   20   16     Ti   22  --   1.36823138E+02  2.12345388E+01 -6.36860674E-02  1.18926982E+01
  21   21   17     Ti   22  --   1.35742265E+02  2.37621636E+01 -9.28511411E-02  1.19075166E+01
  22   22   18     Ti   22  --   1.35920603E+02  2.13189981E+01 -6.76243222E-02  1.18936684E+01
  23   23   18     Ti   22  --   1.35920603E+02  2.13189981E+01 -6.76243222E-02  1.18936684E+01
  24   24   17     Ti   22  --   1.35742265E+02  2.37621636E+01 -9.28511411E-02  1.19075166E+01
  25   25   19     Ba   56  --   4.34597510E+02  5.82009558E+01  1.78677214E-02  9.96348466E+00
  26   26   20     Ba   56  --   3.67426698E+02  5.42123384E+01  5.57336816E-01  9.80853472E+00
  27   27   21     Ba   56  --   3.67061030E+02  5.40036464E+01  5.60921079E-01  9.80928528E+00
  28   28   22     Ba   56  --   3.30940877E+02  8.63649979E+01  5.72200499E-01  9.84049820E+00
  29   29   23     Ba   56  --   3.67008796E+02  5.32945876E+01  5.56780699E-01  9.80874628E+00
  30   30   24     Ba   56  --   4.35514776E+02  5.52447882E+01  1.97120349E-02  9.97244054E+00
  31   31   25     Ba   56  --   3.30300198E+02  5.83917804E+01  5.56090249E-01  9.84066065E+00
  32   32   26     Ba   56  --   3.67445230E+02  6.30224174E+01  5.92953451E-01  9.80935437E+00
  33   33   27     Ba   56  --   4.36416209E+02  5.48293701E+01  1.19658690E-02  9.97199396E+00
  34   34   28     Ba   56  --   3.68716896E+02  5.28894785E+01  5.61551426E-01  9.80495722E+00
  35   35   29     Ba   56  --   2.51169135E+02  5.29001007E+01  9.41487000E-01  9.78650060E+00
  36   36   30     Ba   56  --   3.30143316E+02  5.46663002E+01  5.62612979E-01  9.84069819E+00
  37   37   31     Ba   56  --   4.24014654E+02  6.77042180E+01 -1.00246243E-02  1.00168654E+01
  38   38   32     Ba   56  --   4.34538013E+02  5.53477499E+01  1.79936252E-02  9.96348574E+00
  39   39   33     Ba   56  --   3.30685705E+02  5.31557647E+01  5.57623331E-01  9.83705311E+00
  40   40   34     Ba   56  --   3.69259386E+02  7.02929304E+01  5.53165386E-01  9.80892297E+00
------------------------------------------------------------------------------------------------
  Sum                            9.24828789E+03  1.40426372E+03  4.45945536E-09  3.52000000E+02
```

critic2 took 28.8 s, reading the grids included, with 16 threads (AMD EPYC).

| Element | Valence | Mean N | Hirshfeld charge (e) | Bader charge (e) |
| --- | --- | --- | --- | --- |
| Ba | 10 | 9.868 | +0.132 | +0.666 |
| Ti | 12 | 11.903 | +0.097 | +1.113 |
| Si | 4 | 4.274 | -0.274 | -2.001 |

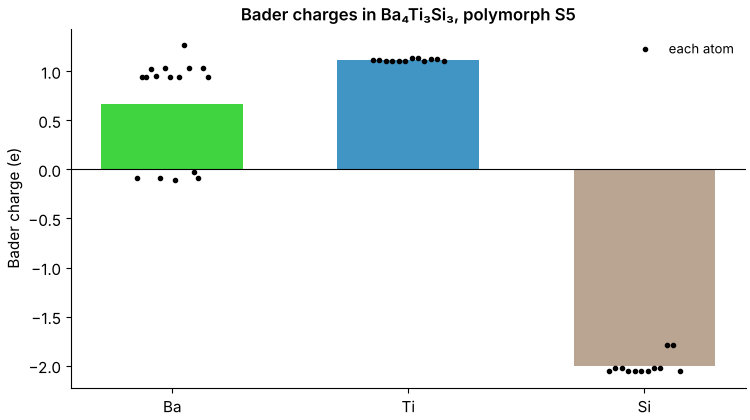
The Bader charge of each atom (dots) and each element's mean (bars).

Neighbours are pairs with no third atom in the sphere that they span, and within 1.2 times either atom's nearest distance, with each distance scaled by the two covalent radii. A contact with under a fifth of the density of the densest one between the same elements is left out, as is one whose line dips twice. Along each pair's straight line the density of all electrons was interpolated, and its least value found. That lies close to the bond critical point of an unbent bond. It is low where closed shells touch, and higher where electrons are shared. Its place divides the distance into two radii.

| Pair | Distance (Å) | In the cell | Least density (e/Å³) | First radius (Å) | Second radius (Å) |
| --- | --- | --- | --- | --- | --- |
| Ti6–Si10 | 2.545 | 2 | 0.342 | 1.20 | 1.35 |
| Ti4–Si11 | 2.546 | 4 | 0.343 | 1.20 | 1.35 |
| Ti6–Si10 | 2.546 | 2 | 0.342 | 1.20 | 1.35 |
| Ti2–Si1 | 2.575 | 2 | 0.326 | 1.21 | 1.36 |
| Ti3–Si4 | 2.575 | 4 | 0.326 | 1.21 | 1.36 |
| Ti5–Si7 | 2.575 | 4 | 0.326 | 1.21 | 1.36 |
| Ti2–Si1 | 2.576 | 2 | 0.326 | 1.21 | 1.37 |
| Ti1–Si6 | 2.578 | 2 | 0.326 | 1.21 | 1.37 |
| Ti1–Si5 | 2.578 | 2 | 0.326 | 1.21 | 1.37 |
| Ti4–Si12 | 2.578 | 4 | 0.326 | 1.21 | 1.37 |
| Ti1–Si6 | 2.579 | 2 | 0.326 | 1.21 | 1.37 |
| Ti1–Si5 | 2.579 | 2 | 0.326 | 1.21 | 1.37 |
| Ti3–Si2 | 2.583 | 2 | 0.323 | 1.21 | 1.37 |
| Ti5–Si9 | 2.583 | 4 | 0.323 | 1.21 | 1.37 |
| Ti2–Si3 | 2.584 | 4 | 0.323 | 1.21 | 1.37 |
| Ti3–Si2 | 2.584 | 2 | 0.323 | 1.21 | 1.37 |
| Ti6–Si8 | 2.584 | 4 | 0.323 | 1.21 | 1.37 |
| Ti1–Ti1 | 3.042 | 4 | 0.190 | 1.52 | 1.52 |
| Ti2–Ti2 | 3.042 | 4 | 0.192 | 1.52 | 1.52 |
| Ti3–Ti3 | 3.042 | 4 | 0.192 | 1.52 | 1.52 |
| Ti4–Ti4 | 3.042 | 4 | 0.194 | 1.52 | 1.52 |
| Ti5–Ti5 | 3.042 | 4 | 0.192 | 1.52 | 1.52 |
| Ti6–Ti6 | 3.042 | 4 | 0.195 | 1.52 | 1.52 |
| Ba15–Si8 | 3.420 | 1 | 0.126 | 1.68 | 1.74 |
| Ba15–Si8 | 3.421 | 3 | 0.126 | 1.68 | 1.74 |
| Ba7–Si2 | 3.424 | 1 | 0.124 | 1.68 | 1.75 |
| Ba12–Si9 | 3.424 | 1 | 0.124 | 1.68 | 1.75 |
| Ba7–Si2 | 3.425 | 2 | 0.124 | 1.68 | 1.75 |
| Ba12–Si9 | 3.425 | 3 | 0.124 | 1.68 | 1.75 |
| Ba4–Si3 | 3.426 | 1 | 0.124 | 1.68 | 1.75 |
| Ba7–Si2 | 3.426 | 1 | 0.124 | 1.68 | 1.75 |
| Ba4–Si3 | 3.427 | 3 | 0.124 | 1.68 | 1.75 |
| Ba10–Si12 | 3.458 | 3 | 0.119 | 1.69 | 1.76 |
| Ba10–Si12 | 3.459 | 1 | 0.118 | 1.69 | 1.76 |
| Ba2–Si6 | 3.460 | 1 | 0.118 | 1.70 | 1.76 |
| Ba5–Si5 | 3.460 | 1 | 0.117 | 1.70 | 1.76 |
| Ba2–Si6 | 3.461 | 2 | 0.117 | 1.70 | 1.77 |
| Ba5–Si5 | 3.461 | 3 | 0.117 | 1.70 | 1.77 |
| Ba8–Si1 | 3.461 | 1 | 0.117 | 1.70 | 1.77 |
| Ba2–Si6 | 3.462 | 1 | 0.117 | 1.70 | 1.77 |
| Ba3–Si4 | 3.462 | 1 | 0.117 | 1.70 | 1.77 |
| Ba8–Si1 | 3.462 | 2 | 0.117 | 1.70 | 1.77 |
| Ba16–Si7 | 3.462 | 3 | 0.117 | 1.70 | 1.77 |
| Ba3–Si4 | 3.463 | 3 | 0.117 | 1.70 | 1.77 |
| Ba8–Si1 | 3.463 | 1 | 0.117 | 1.70 | 1.77 |
| Ba16–Si7 | 3.463 | 1 | 0.117 | 1.70 | 1.77 |
| Ba11–Si10 | 3.544 | 4 | 0.099 | 1.74 | 1.81 |
| Ba11–Si11 | 3.546 | 3 | 0.098 | 1.74 | 1.81 |
| Ba11–Si11 | 3.547 | 1 | 0.098 | 1.74 | 1.81 |
| Ba15–Ti6 | 3.687 | 2 | 0.076 | 1.88 | 1.81 |
| Ba15–Ti6 | 3.688 | 2 | 0.076 | 1.88 | 1.81 |
| Ba12–Ti5 | 3.693 | 2 | 0.077 | 1.88 | 1.81 |
| Ba7–Ti3 | 3.694 | 2 | 0.077 | 1.88 | 1.81 |
| Ba12–Ti5 | 3.694 | 2 | 0.077 | 1.88 | 1.81 |
| Ba7–Ti3 | 3.695 | 2 | 0.077 | 1.88 | 1.81 |
| Ba4–Ti2 | 3.698 | 4 | 0.077 | 1.89 | 1.81 |
| Ba10–Ti4 | 3.744 | 2 | 0.073 | 1.87 | 1.87 |
| Ba10–Ti4 | 3.745 | 2 | 0.073 | 1.87 | 1.87 |
| Ba3–Ti3 | 3.747 | 2 | 0.074 | 1.87 | 1.87 |
| Ba8–Ti2 | 3.747 | 2 | 0.074 | 1.87 | 1.87 |
| Ba16–Ti5 | 3.747 | 4 | 0.074 | 1.87 | 1.87 |
| Ba3–Ti3 | 3.748 | 2 | 0.074 | 1.87 | 1.87 |
| Ba8–Ti2 | 3.748 | 2 | 0.074 | 1.87 | 1.87 |
| Ba2–Ti1 | 3.749 | 2 | 0.073 | 1.87 | 1.87 |
| Ba5–Ti1 | 3.749 | 2 | 0.073 | 1.87 | 1.87 |
| Ba2–Ti1 | 3.750 | 2 | 0.073 | 1.88 | 1.88 |
| Ba5–Ti1 | 3.750 | 2 | 0.073 | 1.88 | 1.88 |
| Ba11–Ti6 | 3.838 | 4 | 0.065 | 1.92 | 1.92 |
| Ba11–Ti4 | 3.844 | 4 | 0.065 | 1.92 | 1.92 |
| Ba1–Ba1 | 4.303 | 2 | 0.034 | 2.15 | 2.15 |
| Ba2–Ba2 | 4.303 | 2 | 0.026 | 2.15 | 2.15 |
| Ba3–Ba3 | 4.303 | 2 | 0.027 | 2.15 | 2.15 |
| Ba4–Ba4 | 4.303 | 2 | 0.029 | 2.15 | 2.15 |
| Ba5–Ba5 | 4.303 | 2 | 0.026 | 2.15 | 2.15 |
| Ba6–Ba6 | 4.303 | 2 | 0.034 | 2.15 | 2.15 |
| Ba7–Ba7 | 4.303 | 2 | 0.029 | 2.15 | 2.15 |
| Ba8–Ba8 | 4.303 | 2 | 0.027 | 2.15 | 2.15 |
| Ba9–Ba9 | 4.303 | 2 | 0.034 | 2.15 | 2.15 |
| Ba10–Ba10 | 4.303 | 2 | 0.027 | 2.15 | 2.15 |
| Ba11–Ba11 | 4.303 | 2 | 0.025 | 2.15 | 2.15 |
| Ba12–Ba12 | 4.303 | 2 | 0.029 | 2.15 | 2.15 |
| Ba13–Ba13 | 4.303 | 2 | 0.035 | 2.15 | 2.15 |
| Ba14–Ba14 | 4.303 | 2 | 0.034 | 2.15 | 2.15 |
| Ba15–Ba15 | 4.303 | 2 | 0.029 | 2.15 | 2.15 |
| Ba16–Ba16 | 4.303 | 2 | 0.026 | 2.15 | 2.15 |
| Ba1–Ba13 | 4.551 | 1 | 0.040 | 2.28 | 2.28 |
| Ba6–Ba9 | 4.552 | 1 | 0.040 | 2.28 | 2.28 |
| Ba13–Ba14 | 4.552 | 1 | 0.040 | 2.28 | 2.28 |
| Ba1–Ba13 | 4.554 | 2 | 0.040 | 2.28 | 2.28 |
| Ba13–Ba14 | 4.554 | 2 | 0.040 | 2.28 | 2.28 |
| Ba1–Ba13 | 4.556 | 1 | 0.040 | 2.28 | 2.28 |
| Ba6–Ba9 | 4.556 | 2 | 0.040 | 2.28 | 2.28 |
| Ba13–Ba14 | 4.557 | 1 | 0.040 | 2.28 | 2.28 |
| Ba6–Ba9 | 4.559 | 1 | 0.040 | 2.28 | 2.28 |

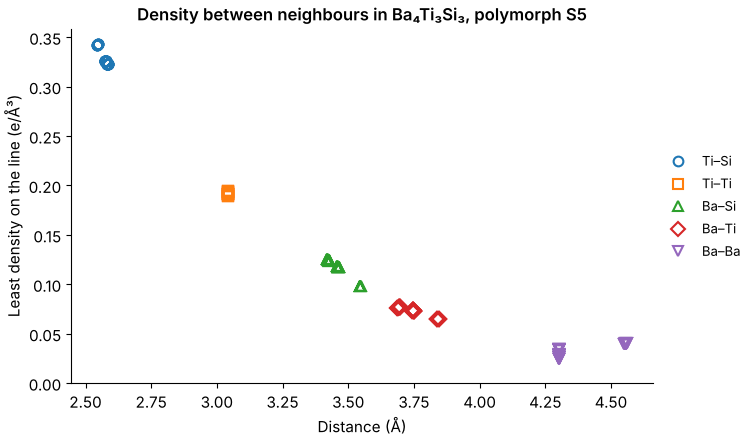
The least electron density on the straight line between each pair of neighbours, against their distance.

This is the density in e/Å³ along the densest contact of each pair of elements, against the share of the way from the first atom to the second.

| Share | Ti–Si, 2.55 Å | Ti–Ti, 3.04 Å | Ba–Si, 3.42 Å | Ba–Ti, 3.69 Å | Ba–Ba, 4.56 Å |
| --- | --- | --- | --- | --- | --- |
| 0.15 | 9.36 | 7.61 | 9.25 | 6.39 | 2.71 |
| 0.20 | 5.63 | 3.43 | 2.7 | 2.12 | 1.14 |
| 0.25 | 2.73 | 1.35 | 1.39 | 1.08 | 0.471 |
| 0.30 | 1.26 | 0.568 | 0.74 | 0.526 | 0.186 |
| 0.35 | 0.636 | 0.309 | 0.38 | 0.25 | 0.0838 |
| 0.40 | 0.41 | 0.227 | 0.206 | 0.131 | 0.0515 |
| 0.45 | 0.347 | 0.201 | 0.138 | 0.0878 | 0.0422 |
| 0.50 | 0.349 | 0.195 | 0.126 | 0.077 | 0.0404 |
| 0.55 | 0.378 | 0.201 | 0.145 | 0.0793 | 0.0422 |
| 0.60 | 0.42 | 0.227 | 0.186 | 0.089 | 0.0515 |
| 0.65 | 0.467 | 0.309 | 0.246 | 0.113 | 0.0838 |
| 0.70 | 0.524 | 0.568 | 0.322 | 0.182 | 0.186 |
| 0.75 | 0.716 | 1.35 | 0.404 | 0.442 | 0.471 |
| 0.80 | 1.8 | 3.43 | 0.551 | 1.44 | 1.14 |
| 0.85 | 7.43 | 7.61 | 1.7 | 4.57 | 2.71 |

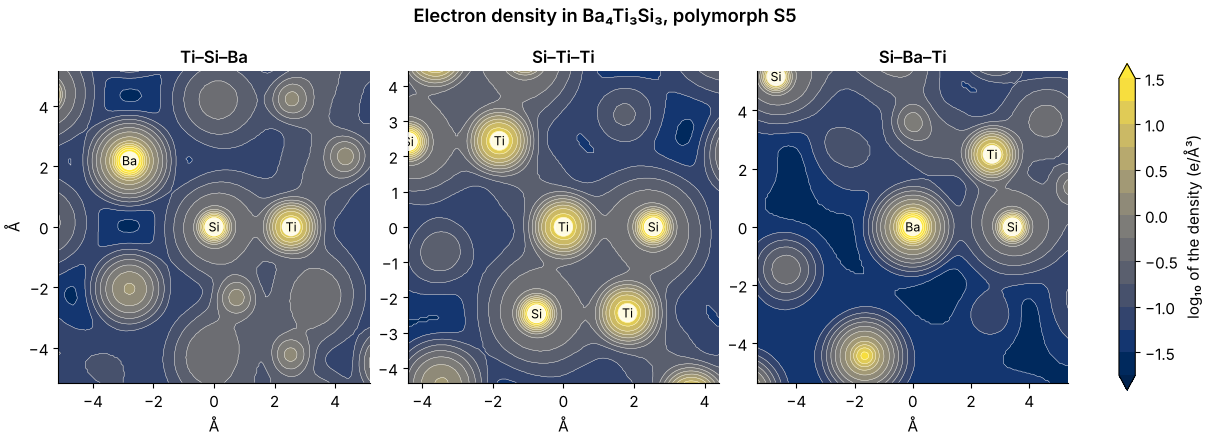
The density of all electrons in planes through Ti–Si–Ba, Si–Ti–Ti and Si–Ba–Ti, with contours a quarter of a decade apart. Atoms within 0.35 Å of a plane are labelled.

The electron localisation function, ELF, is near 1 where electrons pair, 0.5 in a uniform gas, and near 0 between closed shells. It was found from the smooth valence orbitals on a grid of 28×28×448 points, so it is only qualitative near a nucleus, and means nothing inside the cores. These are its values along the same lines.

| Share | Ti–Si | Ti–Ti | Ba–Si | Ba–Ti | Ba–Ba |
| --- | --- | --- | --- | --- | --- |
| 0.25 | 0.71 | 0.58 | 0.89 | 0.88 | 0.76 |
| 0.30 | 0.46 | 0.27 | 0.82 | 0.75 | 0.41 |
| 0.35 | 0.22 | 0.15 | 0.60 | 0.41 | 0.13 |
| 0.40 | 0.16 | 0.18 | 0.25 | 0.13 | 0.09 |
| 0.45 | 0.25 | 0.29 | 0.12 | 0.07 | 0.16 |
| 0.50 | 0.45 | 0.36 | 0.19 | 0.08 | 0.23 |
| 0.55 | 0.65 | 0.29 | 0.45 | 0.11 | 0.16 |
| 0.60 | 0.74 | 0.18 | 0.69 | 0.09 | 0.09 |
| 0.65 | 0.74 | 0.15 | 0.79 | 0.06 | 0.13 |
| 0.70 | 0.70 | 0.27 | 0.81 | 0.06 | 0.41 |
| 0.75 | 0.59 | 0.58 | 0.78 | 0.21 | 0.76 |

| Pair | Mean ELF where the density is least |
| --- | --- |
| Ti–Si | 0.32 |
| Ti–Ti | 0.36 |
| Ba–Si | 0.15 |
| Ba–Ti | 0.09 |
| Ba–Ba | 0.08 |

Only the outer shell of Si counts in this ELF, which raises it beside that element even where a bond is ionic. A high value there doesn't show covalent bonding.

Its maxima above 0.6 that lie over 0.45 Å from every nucleus mark bonding pairs, lone pairs, or the closed outer shell of an anion or a cation. One this close to a heavy atom can lie inside its core. In a void with almost no density the function is unreliable. This is the highest beside each site.

| Nearest site | ELF | Fractional position | Distance (Å) | Next nearest | Its distance (Å) |
| --- | --- | --- | --- | --- | --- |
| Ba10 | 0.91 | 0.107 0.107 0.246 | 0.78 | Ti4 | 3.12 |
| Ba16 | 0.91 | 0.607 0.607 0.324 | 0.79 | Si7 | 3.10 |
| Ba8 | 0.91 | 0.107 0.107 0.873 | 0.78 | Si1 | 3.09 |
| Ba2 | 0.91 | 0.571 0.571 0.795 | 0.83 | Si6 | 3.05 |
| Ba12 | 0.91 | 0.107 0.107 0.384 | 0.82 | Ti5 | 3.03 |
| Ba3 | 0.91 | 0.607 0.643 0.656 | 0.78 | Si4 | 2.98 |
| Ba5 | 0.91 | 0.250 0.107 0.717 | 0.84 | Si5 | 3.30 |
| Ba15 | 0.91 | 0.929 0.107 0.083 | 0.85 | Si8 | 3.23 |
| Ba7 | 0.91 | 0.107 0.250 0.578 | 0.83 | Si2 | 3.26 |
| Ba4 | 0.91 | 0.607 0.607 0.933 | 0.84 | Ti2 | 3.02 |
| Ba1 | 0.90 | 0.714 0.714 0.531 | 0.80 | Ba13 | 3.85 |
| Ba9 | 0.90 | 0.464 0.714 0.036 | 0.80 | Ba6 | 3.88 |
| Ba14 | 0.90 | 0.714 0.714 0.449 | 0.81 | Ba13 | 3.81 |
| Ba6 | 0.90 | 0.964 0.964 0.996 | 0.82 | Ba9 | 3.92 |
| Ba11 | 0.90 | 0.786 0.607 0.170 | 0.81 | Si10 | 3.02 |
| Ba13 | 0.90 | 0.964 0.964 0.487 | 0.82 | Ba14 | 3.89 |
| Si11 | 0.85 | 0.929 0.929 0.196 | 1.04 | Ti4 | 2.09 |
| Si10 | 0.85 | 0.929 0.929 0.147 | 1.04 | Ti6 | 2.11 |
| Ti4 | 0.84 | 0.607 0.179 0.210 | 0.50 | Si11 | 2.37 |
| Ti6 | 0.84 | 0.179 0.607 0.134 | 0.52 | Si10 | 2.36 |
| Ti2 | 0.84 | 0.679 0.071 0.900 | 0.49 | Si1 | 2.37 |
| Ti3 | 0.83 | 0.607 0.179 0.629 | 0.51 | Si4 | 2.37 |
| Ti5 | 0.83 | 0.107 0.679 0.359 | 0.51 | Si9 | 2.38 |
| Si7 | 0.83 | 0.286 0.929 0.335 | 1.09 | Ti5 | 2.10 |
| Si5 | 0.83 | 0.429 0.393 0.746 | 1.09 | Ti1 | 2.03 |
| Si12 | 0.83 | 0.429 0.429 0.234 | 1.04 | Ti4 | 2.16 |
| Si6 | 0.83 | 0.893 0.929 0.783 | 1.09 | Ti1 | 2.05 |
| Si4 | 0.83 | 0.286 0.250 0.643 | 1.09 | Ti3 | 1.99 |
| Si1 | 0.83 | 0.750 0.786 0.884 | 1.07 | Ti2 | 2.08 |
| Ti1 | 0.83 | 0.607 0.179 0.768 | 0.48 | Si6 | 2.40 |
| Si3 | 0.83 | 0.250 0.286 0.922 | 1.07 | Ti2 | 2.01 |
| Si9 | 0.83 | 0.429 0.429 0.373 | 1.02 | Ti5 | 2.10 |
| Si8 | 0.83 | 0.429 0.429 0.109 | 1.04 | Ti6 | 2.14 |
| Si2 | 0.83 | 0.786 0.750 0.607 | 1.09 | Ti3 | 1.98 |

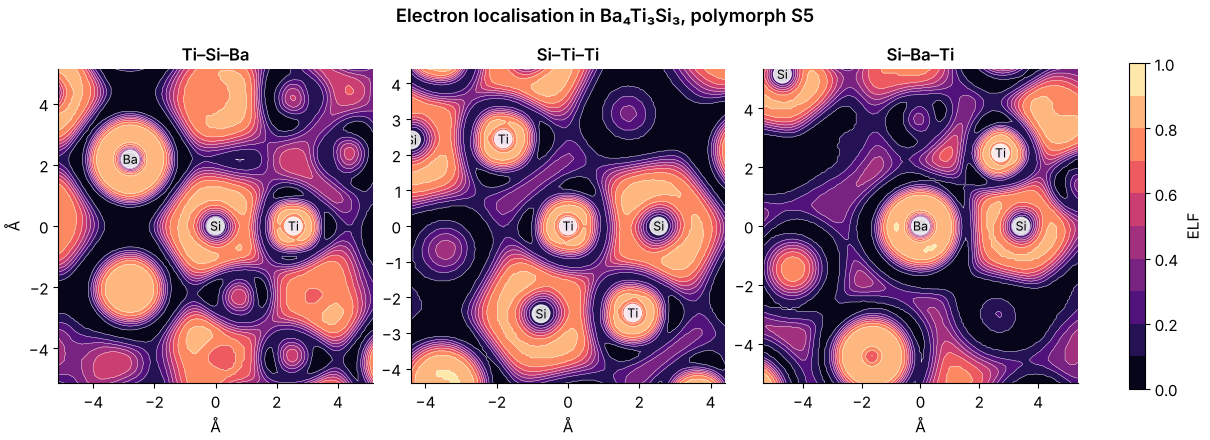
The electron localisation function of the valence electrons in planes through Ti–Si–Ba, Si–Ti–Ti and Si–Ba–Ti. Atoms within 0.35 Å of a plane are labelled, and values inside their cores mean nothing. Any specks or ragged edges where the density is low are numerical noise.

VASP averages an electron's electrostatic energy in the smooth density over a small sphere round each nucleus. Between atoms of one element, a lower energy tends to bind the core electrons more tightly. It isn't a core level, which also feels exchange and correlation, and the true shape of the atom's own shells inside its sphere. So calculated core levels can split by more or less. These are VASP's values in eV, with the atoms in order of atomic number.

```
 average (electrostatic) potential at core
       1 -86.3346       2 -86.3761       3 -86.3755       4 -86.3345       5 -86.3270
       6 -86.3272       7 -86.3347       8 -86.3455       9 -86.3756      10 -86.3426
      11 -86.3254      12 -86.2868      13-104.4501      14-104.4501      15-104.4391
      16-104.4373      17-104.4373      18-104.4391      19-104.4306      20-104.4306
      21-104.4362      22-104.4307      23-104.4307      24-104.4362      25 -89.8032
      26 -88.9393      27 -88.9340      28 -88.8432      29 -88.9375      30 -89.8012
      31 -88.8395      32 -88.9333      33 -89.8100      34 -88.9483      35 -88.1510
      36 -88.8391      37 -89.5959      38 -89.8003      39 -88.8437      40 -88.9428
```

| Site | Energy at the core (eV) | Below the element's mean (eV) | Madelung potential of the Bader charges (V) |
| --- | --- | --- | --- |
| Ba1 | -89.803 | +0.68 | +1.59 |
| Ba2 | -88.939 | -0.18 | -5.50 |
| Ba3 | -88.934 | -0.19 | -5.57 |
| Ba4 | -88.843 | -0.28 | -7.29 |
| Ba5 | -88.938 | -0.19 | -5.54 |
| Ba6 | -89.801 | +0.68 | +1.94 |
| Ba7 | -88.840 | -0.28 | -7.45 |
| Ba8 | -88.933 | -0.19 | -5.49 |
| Ba9 | -89.810 | +0.69 | +1.94 |
| Ba10 | -88.948 | -0.17 | -5.58 |
| Ba11 | -88.151 | -0.97 | -13.02 |
| Ba12 | -88.839 | -0.28 | -7.50 |
| Ba13 | -89.596 | +0.47 | +0.43 |
| Ba14 | -89.800 | +0.68 | +1.57 |
| Ba15 | -88.844 | -0.28 | -7.37 |
| Ba16 | -88.943 | -0.18 | -5.64 |
| Ti1 | -104.450 | +0.01 | -13.59 |
| Ti2 | -104.439 | 0.00 | -13.56 |
| Ti3 | -104.437 | 0.00 | -13.65 |
| Ti4 | -104.431 | -0.01 | -14.10 |
| Ti5 | -104.436 | 0.00 | -13.71 |
| Ti6 | -104.431 | -0.01 | -13.98 |
| Si1 | -86.335 | -0.01 | +15.37 |
| Si2 | -86.376 | +0.04 | +14.76 |
| Si3 | -86.376 | +0.04 | +14.89 |
| Si4 | -86.335 | -0.01 | +15.27 |
| Si5 | -86.327 | -0.01 | +15.41 |
| Si6 | -86.327 | -0.01 | +15.43 |
| Si7 | -86.335 | -0.01 | +15.23 |
| Si8 | -86.346 | +0.01 | +14.84 |
| Si9 | -86.376 | +0.04 | +14.71 |
| Si10 | -86.343 | 0.00 | +11.59 |
| Si11 | -86.325 | -0.02 | +11.60 |
| Si12 | -86.287 | -0.05 | +15.26 |

The Madelung potentials are Ewald sums over point charges at the other nuclei. A higher one binds electrons more tightly, but it leaves out the atom's own charge and the shapes of its neighbours, so it need not follow small shifts. Their energy, E = ½ Σ qV, is -7.67 eV per atom with the Bader charges.

